# Simulated properties of Y2Si3Se3F30, polymorph S838

The nominal charges in Y2Si3Se3F30 are Y +3, Si +4, Se +4 and F -1. A structure search gave the polymorphs and their orderings their names. “The learned potential” is the interatomic potential of that search. These logs supplement a report on the compound, whose other calculations supply the inputs that aren't derived here.

S838, an ordered state, as relaxed in r²SCAN+rVV10 with no U, in fractional coordinates:
P1; a 5.197, b 5.690, c 18.653, α 85.3, β 86.4, γ 89.2
Y 0.463 0.582 0.892
Y 0.885 0.101 0.872
Si 0.471 0.201 0.193
Si 0.945 0.644 0.326
Si 0.453 0.123 0.451
Se 0.938 0.681 0.054
Se 0.410 0.993 0.717
Se 0.800 0.527 0.586
F 0.004 0.486 0.654
F 0.287 0.723 0.750
F 0.237 0.996 0.642
F 0.662 0.844 0.667
F 0.262 0.574 0.006
F 0.134 0.512 0.378
F 0.052 0.683 0.535
F 0.570 0.917 0.500
F 0.895 0.278 0.545
F 0.410 0.341 0.496
F 0.572 0.334 0.646
F 0.250 0.922 0.889
F 0.609 0.333 0.815
F 0.690 0.835 0.814
F 0.098 0.125 0.759
F 0.872 0.482 0.267
F 0.233 0.123 0.154
F 0.680 0.306 0.135
F 0.589 0.989 0.239
F 0.382 0.395 0.244
F 0.099 0.642 0.132
F 0.679 0.816 0.101
F 0.063 0.955 0.032
F 0.662 0.294 0.953
F 0.745 0.796 0.950
F 0.098 0.429 0.875
F 0.077 0.873 0.290
F 0.694 0.709 0.371
F 0.646 0.196 0.385
F 0.193 0.041 0.424
Y has 7 F at 2.16–2.31 Å; Si has 4 F at 1.56–1.57 Å; Se has 4 F at 1.69–1.97 Å.
By those neighbours, the Y polyhedra share corners and edges with one another and form sheets; no two Si share an anion; no two Se share an anion. All the bonds between cations and anions together form isolated groups and sheets.

A calculation below may use another cell or other axes, or relax the structure again.

## Thermal expansion and heat capacity of polymorph S838

The phonons here are calculated in the learned interatomic potential that was used for the structure search.

### Polymorph S838

The structure (P1, 38 atoms) was taken from DFT and relaxed again in the learned potential, since phonons need a structure at rest in the forces that are used. Its volume went from 14.439 to 15.242 Å³ per atom, a change of 5.6%, and the furthest that an atom moved within the cell was 0.257 Å. The conventional cell is then a = 5.290, b = 5.705 and c = 19.286 Å, with α = 85.4°, β = 86.7° and γ = 89.4°.

The force constants come from moving each of the 38 atoms of the primitive cell by ±0.02 Å along three axes, in a supercell of 2660 atoms. On a mesh of 12×12×4 wave vectors, which avoids Γ, the frequencies reach 32.03 THz and average 10.00 THz. As interpolated, the lowest is imaginary, at 0.44i THz, and the 0.14% of the modes that are imaginary or under 0.1 THz are left out of every sum.

The softest interpolated modes were calculated again in supercells that hold their wave vectors, which are given in the conventional cell's reciprocal axes.

| q | Atoms in the supercell | Lowest mode as interpolated (THz) | Calculated directly (THz) |
| --- | --- | --- | --- |
| (−1/17, 2/17, −6/17) | 646 | 0.46i | 0.22 |
| (1/8, 0, 1/4) | 304 | 0.42i | 0.15 |

The harmonic modes give the following.

| T (K) | Heat capacity at a fixed cell (J/(K mol of atoms)) | Vibrational entropy (J/(K mol of atoms)) |
| --- | --- | --- |
| 50 | 6.48 | 5.26 |
| 100 | 10.81 | 11.14 |
| 150 | 14.10 | 16.18 |
| 200 | 16.45 | 20.58 |
| 250 | 18.17 | 24.45 |
| 300 | 19.45 | 27.88 |
| 350 | 20.43 | 30.95 |
| 400 | 21.19 | 33.73 |
| 450 | 21.79 | 36.26 |
| 500 | 22.26 | 38.59 |
| 600 | 22.95 | 42.71 |
| 700 | 23.40 | 46.28 |
| 800 | 23.72 | 49.43 |
| 900 | 23.95 | 52.24 |
| 1000 | 24.12 | 54.77 |

As a test, six supercells were drawn from the harmonic phonons' own distribution of displacements, with zero-point motion. This is the rms force that the harmonic constants miss in them, as a share of the whole, at the first of 100, 300 and 600 K where it passes 40%. The test's supercell is smaller than the phonons', and has harmonic constants of its own. A large share need not shift an element's mean frequency much.

| T (K) | All atoms of S838 | F | Si | Se | Y |
| --- | --- | --- | --- | --- | --- |
| 100 | 36% | 43% | 27% | 25% | 19% |
| 300 | 68% | 77% | 48% | 50% | 28% |

Polymorph S838's thermal expansion couldn't be calculated. To first order, warming to 300 K would strain it by 2.5% in the mean and 5.8% along one direction, and that theory is used only up to 1.7% and 3%. On the 12×12×4 mesh that gives the expansion, which can miss softer modes between its points, its lowest interpolated branch reaches 0.44i THz, and so soft a branch can make the strains from warming far too large. For these phonons DFT's structure of S838 was relaxed afresh in the learned potential, which changed it by 5.6% in volume and up to 0.26 Å in an atom's place. The phonons are those of the result, which can differ from the search's structure too. With the force constants interpolated between the supercell's own wave vectors, S838 has imaginary modes down to 0.46i THz, which are left out of any sum that meets them. At q = (−1/17, 2/17, −6/17) in the conventional cell's reciprocal axes, interpolation gives 0.46i THz, and a supercell that holds that wave vector gives 0.22 THz. So that mode is an artefact of the interpolation. False softness tends to overstate the atoms' thermal motion, and makes other values that hang on the lowest modes less sure. In S838 68% of the rms force at 300 K isn't harmonic, so its values at that temperature and above are rough. For F in S838 43% of the rms force isn't harmonic at 100 K, so that element's motion is rough from there. No separate long-range electric term is added to the phonons, so the splitting of longitudinal from transverse optical modes is missing at Γ and rough near it. Values above room temperature assume that the phase survives.

## Inelastic neutron scattering of polymorph S838

The phonons here are calculated in the learned interatomic potential that was used for the structure search.

A neutron that creates a phonon loses that phonon's energy, so the scattering at each momentum transfer Q maps the spectrum. For one mode of angular frequency ω and eigenvector e, the strength is |Σ b·exp(−Q·U·Q/2)·(Q·e)/√m|²·(n + 1)·ħ/(2ω). Σ runs over the primitive cell's N atoms, b is the natural element's coherent scattering length in pymatgen's table, U the atom's mean square displacement, m its mass and n the mode's occupation. The dynamical matrix is taken at Q with the atoms' positions in its phases, so e already holds the phase factor through which the atoms interfere. S(Q, E) is the sum of the strengths in an energy bin, averaged over the directions of Q, and divided by N and by the bin's width. Modes under 0.1 THz are left out.

### Polymorph S838

The phonons are the learned potential's, from a supercell of 2660 atoms. In each of 40 shells of Q, 0.25 1/Å thick, 100 vectors were drawn at random. The table gives S(Q, E) in thousandths of fm² per meV and atom, averaged over ranges of Q in 1/Å. Empty rows are skipped. Below the optical modes the scattering comes from few of the vectors, and is the least sure. Warming fills the low modes, but its thermal factor also weakens every one-phonon line, so the warm spectrum can lie under the cold one at high energies.

| Energy (meV) | 20 K, Q 0 to 2 | 20 K, Q 2 to 4 | 20 K, Q 4 to 6 | 20 K, Q 6 to 8 | 20 K, Q 8 to 10 | 300 K, Q 2 to 10 |
| --- | --- | --- | --- | --- | --- | --- |
| 0.0 to 2.6 | 17.2 | 151.8 | 389.0 | 593.2 | 686.7 | 613.8 |
| 2.6 to 5.2 | 19.2 | 155.2 | 418.7 | 564.2 | 707.2 | 365.0 |
| 5.2 to 7.8 | 15.0 | 124.6 | 305.8 | 417.0 | 544.0 | 206.9 |
| 7.8 to 10.4 | 8.6 | 69.2 | 164.6 | 233.3 | 310.9 | 110.6 |
| 10.4 to 13.0 | 6.7 | 54.2 | 127.9 | 187.0 | 239.7 | 76.1 |
| 13.0 to 15.6 | 3.4 | 29.7 | 71.6 | 110.1 | 141.5 | 44.3 |
| 15.6 to 18.2 | 1.6 | 17.9 | 39.6 | 66.3 | 90.4 | 30.1 |
| 18.2 to 20.8 | 1.4 | 14.6 | 34.1 | 61.7 | 82.5 | 25.9 |
| 20.8 to 23.4 | 0.8 | 6.4 | 15.7 | 25.9 | 37.5 | 12.2 |
| 23.4 to 26.0 | 1.5 | 11.5 | 26.2 | 41.7 | 55.8 | 14.5 |
| 26.0 to 28.6 | 0.6 | 5.5 | 13.2 | 23.2 | 33.0 | 8.7 |
| 28.6 to 31.2 | 1.1 | 9.1 | 21.3 | 35.4 | 46.5 | 9.2 |
| 31.2 to 33.8 | 2.7 | 16.0 | 38.7 | 59.0 | 72.9 | 11.2 |
| 33.8 to 36.4 | 2.0 | 11.0 | 26.9 | 41.5 | 55.4 | 9.3 |
| 36.4 to 39.0 | 0.2 | 1.9 | 4.8 | 8.1 | 12.6 | 3.4 |
| 39.0 to 41.6 | 0.3 | 2.9 | 8.1 | 12.8 | 17.8 | 5.1 |
| 41.6 to 44.2 | 1.7 | 8.7 | 22.1 | 39.0 | 51.6 | 10.7 |
| 44.2 to 46.8 | 2.6 | 12.5 | 35.3 | 55.1 | 71.3 | 10.2 |
| 46.8 to 49.4 | 2.7 | 13.1 | 38.3 | 54.9 | 75.3 | 8.9 |
| 49.4 to 52.0 | 1.4 | 5.5 | 15.9 | 26.0 | 33.7 | 6.0 |
| 52.0 to 54.6 | 0.6 | 2.7 | 7.7 | 11.7 | 17.8 | 3.7 |
| 54.6 to 57.2 | 0.2 | 1.1 | 3.4 | 4.9 | 6.6 | 1.8 |
| 57.2 to 59.8 | 0.0 | 0.1 | 0.2 | 0.5 | 0.8 | 0.2 |
| 59.8 to 62.4 | 0.2 | 1.0 | 2.8 | 4.1 | 5.6 | 1.4 |
| 62.4 to 65.0 | 0.4 | 1.9 | 4.8 | 7.0 | 11.1 | 1.7 |
| 65.0 to 67.6 | 0.3 | 1.0 | 2.6 | 4.9 | 6.8 | 1.6 |
| 67.6 to 70.2 | 0.1 | 0.5 | 1.3 | 1.8 | 2.6 | 0.7 |
| 70.2 to 72.8 | 0.1 | 0.7 | 1.7 | 3.0 | 3.6 | 0.5 |
| 72.8 to 75.4 | 0.2 | 1.7 | 3.4 | 5.7 | 7.4 | 0.8 |
| 75.4 to 78.0 | 0.1 | 0.9 | 1.8 | 3.6 | 4.4 | 0.6 |
| 78.0 to 80.6 | 0.1 | 0.8 | 1.8 | 3.0 | 3.9 | 0.6 |
| 85.8 to 88.4 | 0.0 | 0.2 | 0.4 | 0.6 | 0.8 | 0.1 |
| 88.4 to 91.0 | 0.4 | 3.5 | 6.7 | 12.6 | 16.3 | 2.2 |
| 91.0 to 93.6 | 0.3 | 1.3 | 2.8 | 5.8 | 7.5 | 1.1 |
| 93.6 to 96.2 | 0.4 | 1.8 | 3.7 | 7.3 | 9.8 | 1.0 |
| 98.8 to 101.4 | 1.0 | 2.3 | 6.4 | 11.0 | 13.5 | 0.7 |
| 122.2 to 124.8 | 0.1 | 0.5 | 0.6 | 1.3 | 1.1 | 0.1 |
| 124.8 to 127.4 | 0.3 | 3.1 | 3.6 | 8.9 | 7.7 | 0.6 |
| 127.4 to 130.0 | 0.1 | 1.8 | 2.2 | 5.9 | 5.0 | 0.4 |
| 130.0 to 132.6 | 0.1 | 1.7 | 1.9 | 4.8 | 4.2 | 0.4 |

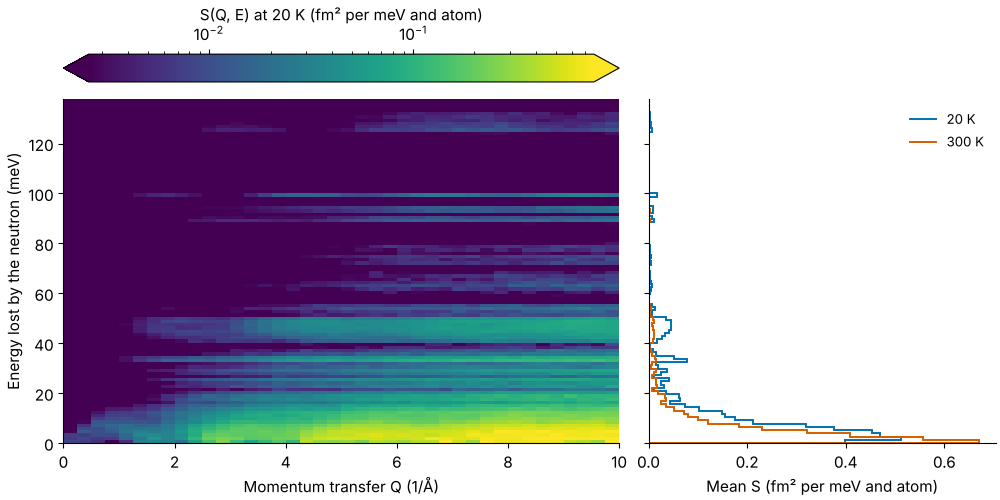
The coherent one-phonon scattering by a powder of S838 at 20 K (left, on a logarithmic scale), and its mean over Q from 2 to 10 1/Å at two temperatures (right). The speckle comes from sampling 100 vectors in each shell of Q.

These are the peaks of the mean spectrum at 20 K. A peak is a bin, 1.30 meV wide, that stands over three combined standard errors above the dip between it and any higher one. The search starts after the first bin that lies wholly above 0.1 THz, and at most the ten highest are listed. The spectrum is highest at 1.9 meV, with S = 0.5126 ±0.0082, but that bin doesn't pass this test, so the table omits it.

| Energy (meV) | THz | S (fm² per meV and atom) | Standard error of S over ten batches of directions |
| --- | --- | --- | --- |
| 17.5 | 4.24 | 0.0637 | ±0.0008 |
| 22.7 | 5.50 | 0.0311 | ±0.0007 |
| 25.3 | 6.13 | 0.0414 | ±0.0006 |
| 29.2 | 7.07 | 0.0368 | ±0.0006 |
| 33.1 | 8.01 | 0.0774 | ±0.0007 |
| 48.7 | 11.78 | 0.0460 | ±0.0006 |
| 53.9 | 13.04 | 0.0126 | ±0.0004 |
| 89.0 | 21.53 | 0.0121 | ±0.0002 |
| 94.2 | 22.78 | 0.0100 | ±0.0002 |
| 99.4 | 24.04 | 0.0166 | ±0.0002 |

### Limits

As a test, six supercells were drawn from the harmonic phonons' own distribution of displacements, with zero-point motion. This is the rms force that the harmonic constants miss in them, as a share of the whole, at the first of 100, 300 and 600 K where it passes 40%. The test's supercell is smaller than the phonons', and has harmonic constants of its own. A large share need not shift an element's mean frequency much.

| T (K) | All atoms of S838 | F | Si | Se | Y |
| --- | --- | --- | --- | --- | --- |
| 100 | 36% | 43% | 27% | 25% | 19% |
| 300 | 68% | 77% | 48% | 50% | 28% |

The bars cover the sampling alone. Incoherent scattering, absorption, scattering by several phonons and the modes' widths are left out, as is which Q and E an instrument can reach. For these phonons DFT's structure of S838 was relaxed afresh in the learned potential, which changed it by 5.6% in volume and up to 0.26 Å in an atom's place. The phonons are those of the result, which can differ from the search's structure too. With the force constants interpolated between the supercell's own wave vectors, S838 has imaginary modes down to 0.46i THz, which are left out of any sum that meets them. At q = (−1/17, 2/17, −6/17) in the conventional cell's reciprocal axes, interpolation gives 0.46i THz, and a supercell that holds that wave vector gives 0.22 THz. So that mode is an artefact of the interpolation. False softness tends to overstate the atoms' thermal motion, and makes other values that hang on the lowest modes less sure. In S838 68% of the rms force at 300 K isn't harmonic, so its values at that temperature and above are rough. For F in S838 43% of the rms force isn't harmonic at 100 K, so that element's motion is rough from there. No separate long-range electric term is added to the phonons, so the splitting of longitudinal from transverse optical modes is missing at Γ and rough near it.

## Local structure and the atoms' vibrations of polymorph S838

The phonons here are calculated in the learned interatomic potential that was used for the structure search.

Total scattering and X-ray absorption fine structure see distances between atoms, blurred by vibration. Neighbours tend to move together, so the blur is less than their separate motions would give. For two atoms joined by the unit vector d, the mean square relative displacement is σ² = d·U₁·d + d·U₂·d − 2⟨(d·u₁)(d·u₂)⟩, where U is an atom's own mean square displacement and the last term is summed over all the phonons with their phases.

### Polymorph S838

The phonons are the learned potential's, from a supercell of 2660 atoms and a mesh of 12×12×4 wave vectors. Distances are those of its static structure, with no thermal expansion.

#### Near contacts

Each row is a set of contacts that symmetry makes equal, in the first shell of its two elements. Two elements are listed if their shortest distance is within 1.25 times the larger of their nearest-neighbour distances. A shell ends at the widest gap in their distances that begins within 1.35 times the shortest. σ² is in Å². The last column is the share of the two atoms' separate motion at 300 K that their moving together removes.

| Pair | Length (Å) | In the primitive cell | σ² at 20 K | σ² at 100 K | σ² at 200 K | σ² at 300 K | σ² at 450 K | σ² at 600 K | Correlation |
| --- | --- | --- | --- | --- | --- | --- | --- | --- | --- |
| Si–F | 1.548 | 1 | 0.0015 | 0.0015 | 0.0015 | 0.0015 | 0.0016 | 0.0018 | 98% |
| Si–F | 1.550 | 1 | 0.0015 | 0.0015 | 0.0015 | 0.0015 | 0.0017 | 0.0018 | 99% |
| Si–F | 1.551 | 1 | 0.0015 | 0.0015 | 0.0015 | 0.0015 | 0.0017 | 0.0018 | 99% |
| Si–F | 1.552 | 1 | 0.0015 | 0.0015 | 0.0015 | 0.0015 | 0.0017 | 0.0018 | 99% |
| Si–F | 1.553 | 1 | 0.0015 | 0.0015 | 0.0015 | 0.0015 | 0.0017 | 0.0019 | 99% |
| Si–F | 1.554 | 1 | 0.0015 | 0.0015 | 0.0015 | 0.0016 | 0.0017 | 0.0019 | 99% |
| Si–F | 1.554 | 1 | 0.0015 | 0.0015 | 0.0015 | 0.0016 | 0.0017 | 0.0019 | 99% |
| Si–F | 1.554 | 1 | 0.0015 | 0.0015 | 0.0015 | 0.0016 | 0.0017 | 0.0019 | 98% |
| Si–F | 1.554 | 1 | 0.0015 | 0.0015 | 0.0015 | 0.0016 | 0.0017 | 0.0019 | 99% |
| Si–F | 1.555 | 1 | 0.0015 | 0.0015 | 0.0015 | 0.0016 | 0.0017 | 0.0019 | 99% |
| Si–F | 1.555 | 1 | 0.0015 | 0.0015 | 0.0015 | 0.0016 | 0.0017 | 0.0019 | 99% |
| Si–F | 1.557 | 1 | 0.0015 | 0.0015 | 0.0015 | 0.0016 | 0.0017 | 0.0019 | 99% |
| Se–F | 1.674 | 1 | 0.0015 | 0.0015 | 0.0015 | 0.0016 | 0.0018 | 0.0021 | 99% |
| Se–F | 1.676 | 1 | 0.0015 | 0.0015 | 0.0015 | 0.0016 | 0.0018 | 0.0022 | 97% |
| Se–F | 1.682 | 1 | 0.0015 | 0.0015 | 0.0015 | 0.0016 | 0.0019 | 0.0022 | 97% |
| Se–F | 1.687 | 1 | 0.0015 | 0.0015 | 0.0016 | 0.0017 | 0.0019 | 0.0023 | 97% |
| Se–F | 1.689 | 1 | 0.0016 | 0.0016 | 0.0016 | 0.0017 | 0.0020 | 0.0023 | 97% |
| Se–F | 1.689 | 1 | 0.0015 | 0.0015 | 0.0016 | 0.0017 | 0.0019 | 0.0023 | 98% |
| Se–F | 1.744 | 1 | 0.0018 | 0.0018 | 0.0019 | 0.0020 | 0.0025 | 0.0030 | 96% |
| Se–F | 1.763 | 1 | 0.0019 | 0.0020 | 0.0021 | 0.0023 | 0.0028 | 0.0035 | 95% |
| Se–F | 1.767 | 1 | 0.0018 | 0.0019 | 0.0020 | 0.0022 | 0.0026 | 0.0032 | 98% |
| Se–F | 1.825 | 1 | 0.0022 | 0.0023 | 0.0025 | 0.0029 | 0.0037 | 0.0046 | 97% |
| Se–F | 1.917 | 1 | 0.0027 | 0.0028 | 0.0033 | 0.0041 | 0.0054 | 0.0069 | 92% |
| Se–F | 1.935 | 1 | 0.0028 | 0.0029 | 0.0034 | 0.0042 | 0.0057 | 0.0072 | 92% |
| Y–F | 2.152 | 1 | 0.0025 | 0.0026 | 0.0030 | 0.0036 | 0.0048 | 0.0061 | 86% |
| Y–F | 2.170 | 1 | 0.0026 | 0.0027 | 0.0031 | 0.0038 | 0.0051 | 0.0065 | 84% |
| Y–F | 2.176 | 1 | 0.0026 | 0.0027 | 0.0033 | 0.0040 | 0.0054 | 0.0069 | 81% |
| Y–F | 2.195 | 1 | 0.0029 | 0.0030 | 0.0035 | 0.0044 | 0.0059 | 0.0076 | 86% |
| Y–F | 2.196 | 1 | 0.0030 | 0.0031 | 0.0036 | 0.0045 | 0.0061 | 0.0077 | 86% |
| Y–F | 2.198 | 1 | 0.0027 | 0.0029 | 0.0035 | 0.0043 | 0.0058 | 0.0075 | 80% |
| Y–F | 2.199 | 1 | 0.0030 | 0.0031 | 0.0036 | 0.0045 | 0.0061 | 0.0079 | 88% |
| Y–F | 2.200 | 1 | 0.0030 | 0.0031 | 0.0037 | 0.0046 | 0.0062 | 0.0080 | 87% |
| Y–F | 2.223 | 1 | 0.0031 | 0.0032 | 0.0039 | 0.0049 | 0.0067 | 0.0087 | 84% |
| Y–F | 2.253 | 1 | 0.0033 | 0.0035 | 0.0045 | 0.0057 | 0.0079 | 0.0103 | 84% |
| Y–F | 2.255 | 1 | 0.0033 | 0.0035 | 0.0043 | 0.0055 | 0.0076 | 0.0098 | 83% |
| Y–F | 2.262 | 1 | 0.0034 | 0.0036 | 0.0045 | 0.0058 | 0.0080 | 0.0103 | 84% |
| Y–F | 2.305 | 1 | 0.0037 | 0.0041 | 0.0055 | 0.0074 | 0.0104 | 0.0135 | 86% |
| Y–F | 2.306 | 1 | 0.0037 | 0.0041 | 0.0056 | 0.0075 | 0.0106 | 0.0138 | 85% |

Where a shell is narrow, a measurement sees its thermal σ² and the static variance of its lengths added together. By kind, and split at any gap of over 0.2 Å, these are:

| Pair | Contacts in the primitive cell | Mean length (Å) | Static variance (Å²) | Thermal σ² at 20 K (Å²) | At 300 K | Range of lengths (Å) | Range of σ² at 300 K |
| --- | --- | --- | --- | --- | --- | --- | --- |
| Si–F | 12 | 1.553 | 0.0000 | 0.0015 | 0.0016 | 1.548 to 1.557 | 0.0015 to 0.0016 |
| Se–F | 12 | 1.754 | 0.0079 | 0.0019 | 0.0023 | 1.674 to 1.935 | 0.0016 to 0.0042 |
| Y–F | 14 | 2.221 | 0.0022 | 0.0030 | 0.0051 | 2.152 to 2.306 | 0.0036 to 0.0075 |

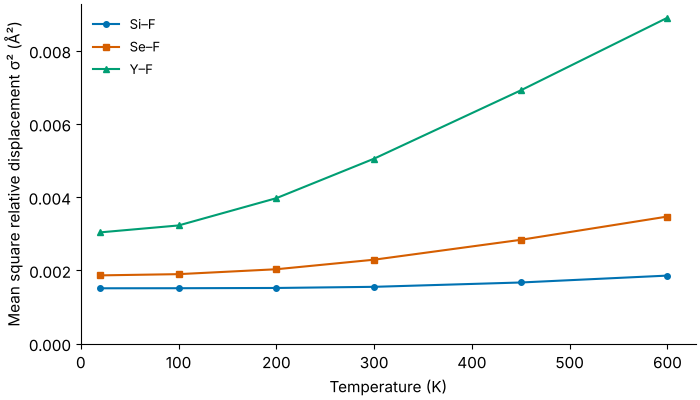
The mean σ² of each kind of near contact in S838. A stiff bond has a small value that rises slowly.

#### Pair distribution

Every pair within 13.5 Å adds a Gaussian of variance σ² at its distance. With ρᵢⱼ(r) the pairs of two elements per Å and per atom, each counted from both of its atoms, ρ the atoms per Å³ and w an element's weight, G(r) = Σ wᵢ·wⱼ·ρᵢⱼ(r)/(⟨w⟩²·r) − 4πr·ρ. Here ρ = 1/15.241. For X-rays w is taken as the atomic number, and for neutrons it is the natural element's scattering length in pymatgen's table. At 300 K, in 1/Å²:

| r (Å) | X-rays | neutrons |
| --- | --- | --- |
| 1.20 | −0.99 | −0.99 |
| 1.30 | −1.07 | −1.07 |
| 1.40 | −1.15 | −1.15 |
| 1.50 | 0.06 | −0.04 |
| 1.60 | 0.62 | 0.37 |
| 1.70 | 2.33 | 1.32 |
| 1.80 | −0.07 | −0.45 |
| 1.90 | −0.83 | −1.02 |
| 2.00 | −1.27 | −1.36 |
| 2.10 | −0.37 | −0.85 |
| 2.20 | 1.74 | 0.50 |
| 2.30 | 0.51 | 0.20 |
| 2.40 | −0.20 | 0.59 |
| 2.50 | 0.08 | 1.60 |
| 2.60 | −0.30 | 1.00 |
| 2.70 | −0.81 | 0.11 |
| 2.80 | −0.77 | 0.25 |
| 2.90 | −0.76 | 0.28 |
| 3.00 | −0.90 | 0.01 |
| 3.10 | −1.08 | −0.35 |
| 3.20 | −1.22 | −0.62 |
| 3.30 | −1.31 | −0.77 |
| 3.40 | −1.28 | −0.85 |
| 3.50 | −0.65 | −0.74 |
| 3.60 | −0.27 | −0.59 |
| 3.70 | −0.45 | −0.64 |
| 3.80 | −0.61 | −0.68 |
| 3.90 | 0.22 | −0.41 |
| 4.00 | 1.11 | −0.09 |
| 4.10 | 1.47 | 0.17 |
| 4.20 | 2.00 | 0.53 |
| 4.30 | 1.86 | 0.68 |
| 4.40 | 1.08 | 0.50 |
| 4.50 | 0.74 | 0.40 |
| 4.60 | 0.68 | 0.44 |
| 4.70 | 0.74 | 0.53 |
| 4.80 | 0.82 | 0.59 |
| 4.90 | 0.83 | 0.59 |
| 5.00 | 0.72 | 0.57 |
| 5.10 | 0.57 | 0.56 |
| 5.20 | 0.54 | 0.57 |
| 5.30 | 0.44 | 0.52 |
| 5.40 | 0.11 | 0.37 |
| 5.50 | −0.06 | 0.26 |
| 5.60 | 0.24 | 0.28 |
| 5.70 | 0.52 | 0.27 |
| 5.80 | 0.25 | 0.12 |
| 5.90 | −0.11 | −0.06 |
| 6.00 | −0.27 | −0.22 |
| 6.10 | −0.32 | −0.37 |
| 6.20 | −0.29 | −0.45 |
| 6.30 | −0.30 | −0.48 |
| 6.40 | −0.52 | −0.55 |
| 6.50 | −0.81 | −0.61 |
| 6.60 | −0.87 | −0.57 |
| 6.70 | −0.69 | −0.46 |
| 6.80 | −0.55 | −0.38 |
| 6.90 | −0.59 | −0.38 |
| 7.00 | −0.66 | −0.39 |
| 7.10 | −0.63 | −0.33 |
| 7.20 | −0.51 | −0.23 |
| 7.30 | −0.36 | −0.12 |
| 7.40 | −0.14 | 0.00 |
| 7.50 | 0.19 | 0.16 |
| 7.60 | 0.69 | 0.37 |
| 7.70 | 1.33 | 0.60 |
| 7.80 | 1.50 | 0.67 |
| 7.90 | 1.02 | 0.52 |
| 8.00 | 0.52 | 0.34 |

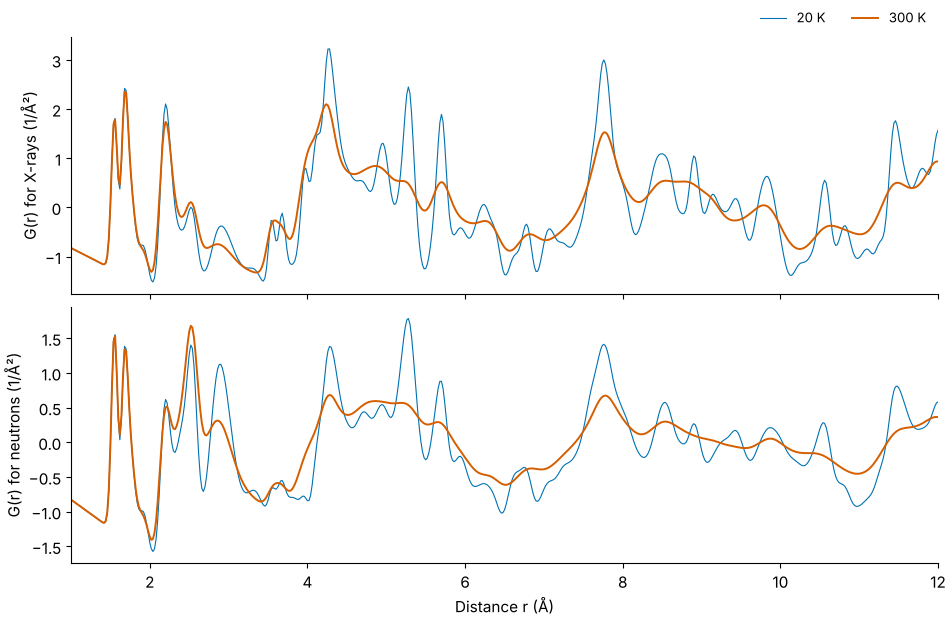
The reduced pair distribution function of S838 at 20 and 300 K, weighted for X-rays and for neutrons. The peaks' widths come from harmonic vibration alone, with no instrument's blur.

#### Kinetic energies and isotopes

An atom's kinetic energy K is half of its share of every mode's energy, and its mean force constant is its mass times its mean square angular frequency. K exceeds the classical 3kT/2 by an amount that, when hot, goes as the force constant over the mass, so among one element's sites the stiffest draws the heavy isotopes most. Modes too soft to count elsewhere are given their classical energy here. For a nominal isotope one unit heavier than the element's mean mass m, whether or not it has one, ln β = (K/kT − 3/2)/(m + 1), to first order in the mass. For the first site below at 300 K that is (51.459/25.852 − 1.5)/(19.00 + 1) = 24.53×10⁻³. Between two phases at equilibrium the difference of their 1000 ln β is the vibrational part of the fractionation, per thousand. In the heaviest elements the nucleus's size matters more.

| Element | Atoms | Nearest neighbour (Å) | K at 20 K (meV) | K at 300 K | K at 600 K | Force constant (N/m) | 1000 ln β at 300 K | At 600 K |
| --- | --- | --- | --- | --- | --- | --- | --- | --- |
| F | 1 | 1.674 | 32.858 | 51.459 | 84.609 | 222 | 24.53 | 6.82 |
| F | 1 | 1.689 | 33.722 | 51.096 | 84.331 | 212 | 23.83 | 6.55 |
| F | 1 | 1.682 | 33.281 | 51.144 | 84.393 | 214 | 23.92 | 6.61 |
| F | 1 | 1.763 | 27.945 | 47.731 | 82.368 | 149 | 17.32 | 4.65 |
| F | 1 | 1.935 | 25.218 | 45.411 | 81.024 | 106 | 12.83 | 3.35 |
| F | 1 | 1.555 | 31.508 | 52.231 | 85.410 | 253 | 26.02 | 7.60 |
| F | 1 | 1.767 | 27.130 | 47.824 | 82.437 | 151 | 17.50 | 4.72 |
| F | 1 | 1.554 | 31.688 | 52.253 | 85.425 | 254 | 26.06 | 7.61 |
| F | 1 | 1.689 | 31.965 | 50.720 | 84.148 | 206 | 23.10 | 6.37 |
| F | 1 | 1.554 | 32.255 | 52.426 | 85.517 | 257 | 26.40 | 7.70 |
| F | 1 | 1.825 | 24.981 | 46.117 | 81.448 | 120 | 14.20 | 3.76 |
| F | 1 | 2.170 | 25.348 | 45.520 | 81.098 | 109 | 13.04 | 3.43 |
| F | 1 | 2.195 | 26.415 | 45.560 | 81.081 | 108 | 13.12 | 3.41 |
| F | 1 | 2.223 | 26.533 | 45.478 | 81.034 | 106 | 12.96 | 3.36 |
| F | 1 | 1.917 | 25.867 | 45.699 | 81.180 | 111 | 13.39 | 3.51 |
| F | 1 | 1.550 | 32.332 | 52.520 | 85.592 | 260 | 26.58 | 7.77 |
| F | 1 | 1.548 | 31.993 | 52.538 | 85.632 | 261 | 26.62 | 7.81 |
| F | 1 | 1.557 | 31.779 | 52.131 | 85.326 | 250 | 25.83 | 7.51 |
| F | 1 | 1.553 | 31.837 | 52.302 | 85.458 | 255 | 26.16 | 7.64 |
| F | 1 | 1.554 | 32.046 | 52.360 | 85.475 | 255 | 26.27 | 7.66 |
| F | 1 | 1.687 | 32.416 | 50.729 | 84.158 | 207 | 23.12 | 6.38 |
| F | 1 | 1.744 | 28.637 | 48.457 | 82.804 | 163 | 18.72 | 5.08 |
| F | 1 | 1.676 | 34.334 | 51.615 | 84.657 | 223 | 24.83 | 6.87 |
| F | 1 | 2.196 | 26.303 | 45.523 | 81.061 | 107 | 13.05 | 3.39 |
| F | 1 | 2.255 | 25.873 | 45.157 | 80.863 | 101 | 12.34 | 3.20 |
| F | 1 | 2.152 | 24.805 | 45.570 | 81.140 | 110 | 13.14 | 3.47 |
| F | 1 | 1.552 | 31.831 | 52.358 | 85.498 | 257 | 26.27 | 7.68 |
| F | 1 | 1.555 | 31.876 | 52.282 | 85.433 | 254 | 26.12 | 7.62 |
| F | 1 | 1.554 | 31.785 | 52.275 | 85.431 | 254 | 26.11 | 7.62 |
| F | 1 | 1.551 | 31.795 | 52.368 | 85.509 | 257 | 26.29 | 7.69 |
| Si | 1 | 1.548 | 57.702 | 70.592 | 96.914 | 942 | 42.31 | 12.87 |
| Si | 1 | 1.550 | 57.762 | 70.678 | 96.974 | 945 | 42.43 | 12.91 |
| Si | 1 | 1.551 | 57.736 | 70.643 | 96.947 | 943 | 42.38 | 12.89 |
| Se | 1 | 1.676 | 24.781 | 47.348 | 82.272 | 613 | 4.15 | 1.14 |
| Se | 1 | 1.682 | 24.773 | 47.106 | 82.118 | 592 | 4.03 | 1.10 |
| Se | 1 | 1.674 | 24.599 | 47.570 | 82.399 | 630 | 4.25 | 1.17 |
| Y | 1 | 2.152 | 19.217 | 42.846 | 79.658 | 300 | 1.75 | 0.45 |
| Y | 1 | 2.170 | 19.338 | 42.882 | 79.677 | 302 | 1.77 | 0.46 |

### Limits

As a test, six supercells were drawn from the harmonic phonons' own distribution of displacements, with zero-point motion. This is the rms force that the harmonic constants miss in them, as a share of the whole, at the first of 100, 300 and 600 K where it passes 40%. The test's supercell is smaller than the phonons', and has harmonic constants of its own. A large share need not shift an element's mean frequency much.

| T (K) | All atoms of S838 | F | Si | Se | Y |
| --- | --- | --- | --- | --- | --- |
| 100 | 36% | 43% | 27% | 25% | 19% |
| 300 | 68% | 77% | 48% | 50% | 28% |

The motion is harmonic, so the peaks are symmetric. These values have no error bar of their own. For these phonons DFT's structure of S838 was relaxed afresh in the learned potential, which changed it by 5.6% in volume and up to 0.26 Å in an atom's place. The phonons are those of the result, which can differ from the search's structure too. With the force constants interpolated between the supercell's own wave vectors, S838 has imaginary modes down to 0.46i THz, which are left out of any sum that meets them. At q = (−1/17, 2/17, −6/17) in the conventional cell's reciprocal axes, interpolation gives 0.46i THz, and a supercell that holds that wave vector gives 0.22 THz. So that mode is an artefact of the interpolation. False softness tends to overstate the atoms' thermal motion, and makes other values that hang on the lowest modes less sure. In S838 68% of the rms force at 300 K isn't harmonic, so its values at that temperature and above are rough. For F in S838 43% of the rms force isn't harmonic at 100 K, so that element's motion is rough from there. No separate long-range electric term is added to the phonons, so the splitting of longitudinal from transverse optical modes is missing at Γ and rough near it.
